# Simulated properties of Y2Ti3Pb3H30, polymorph S26

The nominal charges in Y2Ti3Pb3H30 are Y +3, Ti +4, Pb +4 and H -1. A structure search gave the polymorphs and their orderings their names. “The learned potential” is the interatomic potential of that search. These logs supplement a report on the compound, whose other calculations supply the inputs that aren't derived here.

S26, an ordered state, as partly relaxed in r²SCAN+rVV10 with no U, in fractional coordinates:
P1; a 3.239, b 3.344, c 48.556, α 91.4, β 91.8, γ 90.1
Y 0.477 0.145 0.893
Y 0.003 0.667 0.955
Ti 0.576 0.216 0.090
Ti 0.525 0.185 0.005
Ti 0.046 0.701 0.047
H 0.973 0.419 0.425
H 0.974 0.460 0.521
H 0.472 0.937 0.462
H 0.083 0.308 0.414
H 0.596 0.868 0.569
H 0.476 0.973 0.559
H 0.062 0.208 0.068
H 0.035 0.193 0.026
H 0.505 0.170 0.961
H 0.991 0.157 0.926
H 0.490 0.656 0.924
H 0.977 0.645 0.893
H 0.536 0.693 0.026
H 0.559 0.709 0.071
H 0.517 0.679 0.986
H 0.016 0.178 0.986
H 0.579 0.793 0.378
H 0.590 0.832 0.473
H 0.095 0.382 0.607
H 0.979 0.496 0.617
H 0.101 0.416 0.705
H 0.479 0.011 0.655
H 0.088 0.348 0.510
H 0.057 0.280 0.318
H 0.964 0.135 0.864
H 0.084 0.223 0.109
H 0.977 0.541 0.715
H 0.601 0.898 0.666
H 0.960 0.373 0.330
H 0.462 0.892 0.366
Pb 0.494 0.735 0.143
Pb 0.504 0.793 0.256
Pb 0.909 0.294 0.203
Y has 10 or 12 H at 2.14–2.35 Å; Ti has 6 to 9 H at 1.85–2.16 Å; Pb has 0 or 4 H at 2.68–3.07 Å; H–H contacts of 0.74–0.75 Å.
By those neighbours, the Y polyhedra share corners, edges and faces with one another and form sheets; the Ti polyhedra share corners and edges with one another and form sheets; the Pb polyhedra share corners and edges with one another and form isolated groups and sheets. All the bonds between cations and anions together form isolated groups and sheets.

A calculation below may use another cell or other axes, or relax the structure again.

## Powder patterns and thermal motion of polymorph S26

DFT here is VASP in r²SCAN+rVV10.

The phonons here are calculated in the learned interatomic potential that was used for the structure search.

A powder pattern is how a laboratory would recognise the phase. The lines' places follow from the cell by Bragg's law, λ = 2d sin θ, and their strengths from the structure factor F = Σ f·exp(−2π² g·U·g)·exp(2πi g·r), summed over the atoms. Here g is the reciprocal vector of length 1/d, r an atom's place, U its tensor of mean square displacements, and f its scattering strength. For X-rays f starts at the atomic number and falls with sin θ/λ, and for neutrons it's a fixed length, which doesn't grow with the atomic number. Both come from standard tables for neutral, natural atoms. The wavelength is set to λ = 1.5406 Å (copper Kα₁) throughout.

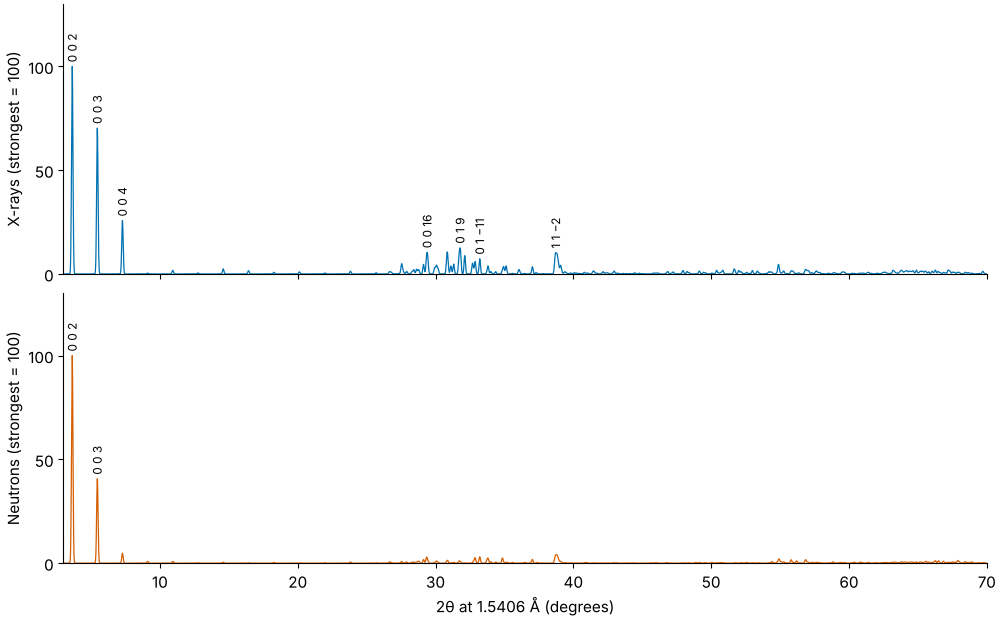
The calculated powder pattern of S26, for X-rays (top) and neutrons (bottom). Lines are given a full width of 0.12°, and some strong peaks are labelled, in the conventional cell of S26, by the reflection that adds the most at their top.

### Polymorph S26

DFT's static cell, in P1, has a = 3.239, b = 3.344 and c = 48.556 Å, with α = 91.4°, β = 91.8° and γ = 90.1°. No thermal expansion could be calculated for it, so that cell is used, and a warm sample's lines would shift.

Its harmonic phonons in the learned potential aren't all real as interpolated, so no thermal factors are applied, and the lines at high angles are too strong.

#### The strongest X-ray line, worked through

For 0 0 2, d = 24.2593 Å, so 2θ = 3.64° and sin θ/λ = 0.0206 per Å. Each element's sum is over its atoms in the calculated cell of 38, and holds their phases.

| Element | f (electrons) | Sum, real part | Imaginary part |
| --- | --- | --- | --- |
| H | 0.99 | 10.180 | −0.753 |
| Ti | 21.85 | 2.253 | 1.528 |
| Y | 38.77 | 1.069 | −1.513 |
| Pb | 81.74 | −2.052 | 1.454 |

Adding f times each sum gives |F| = 114.5 electrons. The line's strength is |F|² times the number of equivalent reflections, 2, times the Lorentz and polarisation factor (1 + cos²2θ)/(sin²θ·cos θ) = 1980.7. Neutrons have the same form without the factor 1 + cos²2θ.

#### Lines

From 2θ = 3.1° to 70°, 81 distinct reflections reach 1% of the strongest for X-rays or for neutrons. Reflections that overlap are listed apart.

| h k l | d (Å) | 2θ (°) | Equivalents | X-ray F (electrons) | X-ray strength (strongest = 100) | Neutron F (fm) | Neutron strength (strongest = 100) |
| --- | --- | --- | --- | --- | --- | --- | --- |
| 0 0 2 | 24.2593 | 3.64 | 2 | 114.5 | 100.0 | 56.8 | 100.0 |
| 0 0 3 | 16.1729 | 5.46 | 2 | 144.1 | 70.3 | 54.3 | 40.6 |
| 0 0 4 | 12.1296 | 7.28 | 2 | 116.4 | 25.7 | 24.9 | 4.8 |
| 0 0 6 | 8.0864 | 10.93 | 2 | 45.7 | 1.8 | 15.7 | 0.9 |
| 0 0 8 | 6.0648 | 14.59 | 2 | 72.8 | 2.5 | 15.7 | 0.5 |
| 0 0 9 | 5.3910 | 16.43 | 2 | 65.6 | 1.6 | 10.6 | 0.2 |
| 0 0 11 | 4.4108 | 20.12 | 2 | 64.7 | 1.0 | 12.8 | 0.2 |
| 0 0 13 | 3.7322 | 23.82 | 2 | 88.5 | 1.3 | 27.8 | 0.6 |
| 1 0 0 | 3.2370 | 27.53 | 2 | 105.4 | 1.4 | 22.0 | 0.3 |
| 1 0 −1 | 3.2365 | 27.54 | 2 | 93.8 | 1.1 | 9.4 | 0.1 |
| 0 0 15 | 3.2346 | 27.55 | 2 | 135.2 | 2.3 | 27.7 | 0.4 |
| 1 0 −4 | 3.1518 | 28.29 | 2 | 92.8 | 1.0 | 24.3 | 0.3 |
| 0 1 5 | 3.1376 | 28.42 | 2 | 130.8 | 2.0 | 31.3 | 0.5 |
| 0 1 −6 | 3.1161 | 28.62 | 2 | 138.8 | 2.2 | 32.7 | 0.6 |
| 1 0 −5 | 3.0995 | 28.78 | 2 | 117.8 | 1.6 | 37.8 | 0.7 |
| 0 1 6 | 3.0635 | 29.13 | 2 | 203.8 | 4.6 | 58.5 | 1.7 |
| 1 0 5 | 3.0427 | 29.33 | 2 | 142.9 | 2.2 | 40.8 | 0.8 |
| 0 1 −7 | 3.0400 | 29.36 | 2 | 200.0 | 4.4 | 59.3 | 1.8 |
| 1 0 −6 | 3.0376 | 29.38 | 2 | 98.7 | 1.1 | 13.3 | 0.1 |
| 0 0 16 | 3.0324 | 29.43 | 2 | 245.7 | 6.6 | 45.0 | 1.0 |
| 0 1 7 | 2.9831 | 29.93 | 2 | 162.7 | 2.8 | 28.1 | 0.4 |
| 1 0 6 | 2.9737 | 30.03 | 2 | 118.3 | 1.5 | 19.3 | 0.2 |
| 1 0 −7 | 2.9682 | 30.08 | 2 | 173.9 | 3.1 | 43.3 | 0.9 |
| 0 1 −8 | 2.9581 | 30.19 | 2 | 148.6 | 2.3 | 26.9 | 0.3 |
| 1 0 7 | 2.8989 | 30.82 | 2 | 190.7 | 3.6 | 36.3 | 0.6 |
| 0 1 8 | 2.8984 | 30.83 | 2 | 180.4 | 3.2 | 9.6 | 0.0 |
| 1 0 −8 | 2.8930 | 30.88 | 2 | 247.7 | 6.0 | 46.5 | 1.0 |
| 0 1 −9 | 2.8723 | 31.11 | 2 | 199.2 | 3.8 | 20.2 | 0.2 |
| 0 0 17 | 2.8540 | 31.32 | 2 | 224.3 | 4.8 | 29.1 | 0.4 |
| 1 0 8 | 2.8199 | 31.71 | 2 | 286.7 | 7.6 | 46.3 | 0.9 |
| 1 0 −9 | 2.8137 | 31.78 | 2 | 178.4 | 2.9 | 23.6 | 0.2 |
| 0 1 9 | 2.8110 | 31.81 | 2 | 299.5 | 8.2 | 29.2 | 0.4 |
| 0 1 −10 | 2.7844 | 32.12 | 2 | 313.3 | 8.8 | 16.5 | 0.1 |
| 1 0 9 | 2.7382 | 32.68 | 2 | 235.5 | 4.8 | 7.9 | 0.0 |
| 1 0 −10 | 2.7319 | 32.76 | 2 | 116.4 | 1.2 | 46.0 | 0.9 |
| 0 1 10 | 2.7224 | 32.87 | 2 | 263.0 | 5.9 | 79.9 | 2.6 |
| 0 1 −11 | 2.6958 | 33.21 | 2 | 253.6 | 5.4 | 87.0 | 3.0 |
| 0 0 18 | 2.6955 | 33.21 | 2 | 152.6 | 1.9 | 10.7 | 0.0 |
| 1 0 10 | 2.6552 | 33.73 | 2 | 96.1 | 0.7 | 56.5 | 1.2 |
| 1 0 −11 | 2.6489 | 33.81 | 2 | 211.6 | 3.6 | 73.2 | 2.1 |
| 0 1 11 | 2.6339 | 34.01 | 2 | 121.1 | 1.2 | 41.2 | 0.6 |
| 0 1 −12 | 2.6075 | 34.37 | 2 | 119.5 | 1.1 | 36.3 | 0.5 |
| 1 0 11 | 2.5721 | 34.85 | 2 | 146.5 | 1.6 | 81.2 | 2.4 |
| 1 0 −12 | 2.5658 | 34.94 | 2 | 204.2 | 3.1 | 27.1 | 0.3 |
| 0 0 19 | 2.5536 | 35.11 | 2 | 227.9 | 3.9 | 29.0 | 0.3 |
| 1 0 12 | 2.4898 | 36.04 | 2 | 169.9 | 2.0 | 11.5 | 0.0 |
| 0 0 20 | 2.4259 | 37.03 | 2 | 229.9 | 3.5 | 74.1 | 1.8 |
| 1 −1 0 | 2.3281 | 38.64 | 2 | 157.8 | 1.5 | 41.8 | 0.5 |
| −1 1 1 | 2.3260 | 38.68 | 2 | 248.8 | 3.7 | 67.0 | 1.4 |
| 1 1 −1 | 2.3246 | 38.70 | 2 | 184.8 | 2.0 | 34.2 | 0.4 |
| 1 1 −2 | 2.3209 | 38.77 | 2 | 259.0 | 4.0 | 77.1 | 1.8 |
| −1 1 2 | 2.3186 | 38.81 | 2 | 205.1 | 2.5 | 41.7 | 0.5 |
| 1 −1 2 | 2.3163 | 38.85 | 2 | 203.0 | 2.4 | 56.6 | 1.0 |
| 1 1 1 | 2.3160 | 38.85 | 2 | 202.7 | 2.4 | 68.7 | 1.4 |
| 1 1 −3 | 2.3120 | 38.92 | 2 | 201.1 | 2.4 | 41.8 | 0.5 |
| 1 1 2 | 2.3039 | 39.07 | 2 | 189.1 | 2.1 | 36.3 | 0.4 |
| 1 −1 3 | 2.3026 | 39.09 | 2 | 172.3 | 1.7 | 37.0 | 0.4 |
| 1 1 14 | 1.8958 | 47.95 | 2 | 181.2 | 1.2 | 17.9 | 0.1 |
| 1 −1 15 | 1.8848 | 48.25 | 2 | 178.2 | 1.2 | 13.3 | 0.0 |
| 1 1 15 | 1.8530 | 49.13 | 2 | 171.2 | 1.0 | 14.8 | 0.0 |
| −1 1 17 | 1.8088 | 50.41 | 2 | 199.0 | 1.3 | 14.4 | 0.0 |
| 1 1 −18 | 1.7945 | 50.84 | 2 | 220.8 | 1.6 | 11.5 | 0.0 |
| 1 1 17 | 1.7683 | 51.65 | 2 | 223.8 | 1.6 | 10.9 | 0.0 |
| −1 1 18 | 1.7666 | 51.70 | 2 | 190.2 | 1.1 | 26.0 | 0.1 |
| 1 −1 18 | 1.7572 | 52.00 | 2 | 231.9 | 1.7 | 14.1 | 0.0 |
| 1 1 −19 | 1.7526 | 52.15 | 2 | 191.8 | 1.1 | 32.5 | 0.2 |
| 1 1 18 | 1.7268 | 52.99 | 2 | 228.4 | 1.5 | 27.5 | 0.1 |
| 1 −1 19 | 1.7159 | 53.35 | 2 | 219.6 | 1.4 | 27.8 | 0.1 |
| 1 0 24 | 1.6914 | 54.18 | 2 | 192.6 | 1.0 | 33.3 | 0.2 |
| 0 2 −1 | 1.6719 | 54.87 | 2 | 282.1 | 2.2 | 61.5 | 0.6 |
| 0 2 0 | 1.6716 | 54.88 | 2 | 220.4 | 1.3 | 12.3 | 0.0 |
| 1 1 −21 | 1.6709 | 54.90 | 2 | 131.9 | 0.5 | 80.0 | 1.1 |
| 0 1 25 | 1.6611 | 55.26 | 2 | 194.9 | 1.0 | 31.7 | 0.2 |
| 0 1 −26 | 1.6464 | 55.79 | 2 | 211.2 | 1.2 | 34.6 | 0.2 |
| 1 1 20 | 1.6461 | 55.80 | 2 | 74.8 | 0.1 | 92.8 | 1.4 |
| 1 0 25 | 1.6423 | 55.94 | 2 | 206.5 | 1.1 | 39.6 | 0.3 |
| 1 −1 21 | 1.6355 | 56.20 | 2 | 80.4 | 0.2 | 81.9 | 1.1 |
| 2 0 0 | 1.6185 | 56.84 | 2 | 239.5 | 1.4 | 71.8 | 0.8 |
| 0 1 26 | 1.6130 | 57.05 | 2 | 222.7 | 1.2 | 43.4 | 0.3 |
| 0 1 −27 | 1.5990 | 57.60 | 2 | 222.7 | 1.2 | 43.4 | 0.3 |
| 2 1 10 | 1.3797 | 67.88 | 2 | 202.3 | 0.7 | 96.0 | 1.1 |

### Limits

Texture, absorption, anomalous scattering and diffuse scattering are left out. The peaks' angles have no error bar, since the learned potential's relaxed structure is too far from DFT's for their lines to be compared. No thermal factors or expansion could be calculated for S26, since too many of its interpolated phonons in the learned potential are imaginary. Ordinary hydrogen gives neutrons a large incoherent background, and the deuteride's strengths would differ.

